# Simulated properties of PoGeO3, polymorph S11

The nominal charges in PoGeO3 are Po +2, Ge +4 and O -2. A structure search gave the polymorphs and their orderings their names. PET-MAD and PET-OMat are open learned potentials, and are named wherever they're used. These logs supplement a report on the compound, whose other calculations supply the inputs that aren't derived here.

S11, an ordered state, as partly relaxed in r²SCAN+rVV10 with no U, in fractional coordinates:
P1; a 4.377, b 10.978, c 22.754, α 77.7, β 89.9, γ 90.0
Po 0.600 0.369 0.272
Po 0.093 0.308 0.893
Po 0.888 0.749 0.067
Po 0.378 0.585 0.763
Po 0.594 0.032 0.937
Po 0.090 0.970 0.561
Po 0.878 0.422 0.734
Po 0.381 0.259 0.428
Po 0.587 0.696 0.602
Po 0.099 0.638 0.226
Po 0.884 0.092 0.399
Po 0.390 0.912 0.099
Ge 0.991 0.381 0.035
Ge 0.724 0.577 0.930
Ge 0.489 0.300 0.128
Ge 0.224 0.766 0.900
Ge 0.999 0.042 0.702
Ge 0.724 0.236 0.598
Ge 0.499 0.961 0.795
Ge 0.224 0.426 0.567
Ge 0.996 0.705 0.370
Ge 0.893 0.909 0.263
Ge 0.496 0.620 0.462
Ge 0.393 0.097 0.235
O 0.310 0.867 0.946
O 0.803 0.524 0.007
O 0.810 0.476 0.884
O 0.684 0.358 0.183
O 0.304 0.820 0.822
O 0.237 0.416 0.090
O 0.737 0.267 0.072
O 0.828 0.735 0.902
O 0.189 0.320 0.981
O 0.327 0.608 0.927
O 0.664 0.236 0.905
O 0.162 0.438 0.257
O 0.303 0.531 0.612
O 0.807 0.183 0.675
O 0.811 0.135 0.552
O 0.693 0.023 0.849
O 0.308 0.477 0.490
O 0.249 0.077 0.757
O 0.749 0.926 0.740
O 0.828 0.394 0.570
O 0.194 0.980 0.648
O 0.328 0.268 0.597
O 0.662 0.897 0.572
O 0.165 0.107 0.925
O 0.323 0.200 0.281
O 0.294 0.940 0.261
O 0.821 0.808 0.217
O 0.694 0.679 0.517
O 0.311 0.156 0.158
O 0.245 0.736 0.425
O 0.746 0.587 0.407
O 0.794 0.066 0.238
O 0.191 0.649 0.314
O 0.813 0.848 0.341
O 0.664 0.568 0.240
O 0.164 0.770 0.590
Po has 3 to 5 O at 2.02–3.82 Å (uncounted ones from 2.57); Ge has 4 O at 1.71–1.78 Å.
By those neighbours, the Po polyhedra share corners and edges with one another and form sheets; the Ge polyhedra share corners with one another and form sheets. All the bonds between cations and anions together form a three-dimensional network.

A calculation below may use another cell or other axes, or relax the structure again.

## Powder patterns and thermal motion of polymorph S11

DFT here is VASP in r²SCAN+rVV10.

The potential here is PET-MAD (pet-mad-s v1.6.0), an open one that learned r²SCAN and covers these elements. It has no spin–orbit coupling, and no bar covers that. Po is given a mass of 208.98, and the heat and damage of radioactive decay are left out.

A powder pattern is how a laboratory would recognise the phase. The lines' places follow from the cell by Bragg's law, λ = 2d sin θ, and their strengths from the structure factor F = Σ f·exp(−2π² g·U·g)·exp(2πi g·r), summed over the atoms. Here g is the reciprocal vector of length 1/d, r an atom's place, U its tensor of mean square displacements, and f its scattering strength. For X-rays f starts at the atomic number and falls with sin θ/λ, and for neutrons it's a fixed length, which doesn't grow with the atomic number. Both come from standard tables for neutral, natural atoms. The wavelength is set to λ = 1.5406 Å (copper Kα₁) throughout.

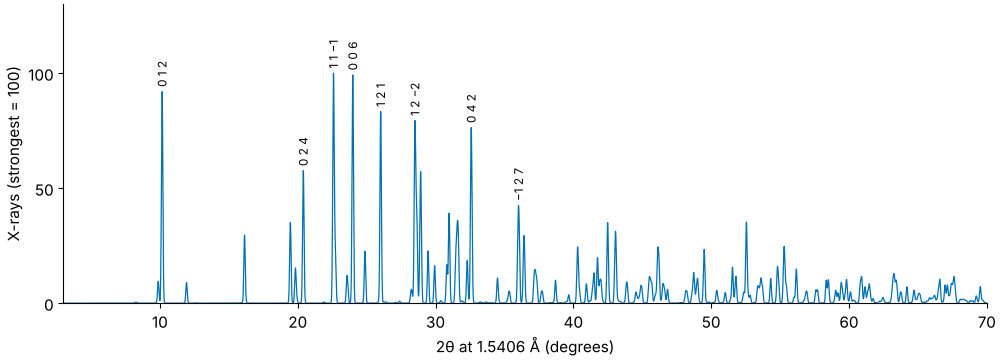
The calculated powder pattern of S11, for X-rays. Lines are given a full width of 0.12°, and some strong peaks are labelled, in the conventional cell of S11, by the reflection that adds the most at their top.

### Polymorph S11

DFT's static cell, in P1, has a = 4.377, b = 10.978 and c = 22.754 Å, with α = 77.7°, β = 89.9° and γ = 90.0°. No thermal expansion could be calculated for it, so that cell is used, and a warm sample's lines would shift.

Its harmonic phonons in PET-MAD couldn't be calculated, so no thermal factors are applied, and the lines at high angles are too strong.

#### The strongest X-ray line, worked through

For 0 0 6, d = 3.7060 Å, so 2θ = 23.99° and sin θ/λ = 0.1349 per Å. Each element's sum is over its atoms in the calculated cell of 60, and holds their phases.

| Element | f (electrons) | Sum, real part | Imaginary part |
| --- | --- | --- | --- |
| O | 6.72 | −8.613 | 0.483 |
| Ge | 28.11 | −3.999 | 0.159 |
| Po | 76.42 | −9.152 | 0.560 |

Adding f times each sum gives |F| = 871.2 electrons. The line's strength is |F|² times the number of equivalent reflections, 2, times the Lorentz and polarisation factor (1 + cos²2θ)/(sin²θ·cos θ) = 43.4.

#### Lines

From 2θ = 3.1° to 70°, 228 distinct reflections reach 1% of the strongest for X-rays. These are the 150 strongest. Reflections that overlap are listed apart.

| h k l | d (Å) | 2θ (°) | Equivalents | X-ray F (electrons) | X-ray strength (strongest = 100) |
| --- | --- | --- | --- | --- | --- |
| 0 1 −1 | 8.9477 | 9.88 | 2 | 108.5 | 9.5 |
| 0 1 2 | 8.6973 | 10.16 | 2 | 348.8 | 93.0 |
| 0 0 3 | 7.4119 | 11.93 | 2 | 128.4 | 9.1 |
| 0 2 1 | 5.4867 | 16.14 | 2 | 316.1 | 29.9 |
| 0 1 −4 | 4.5565 | 19.47 | 2 | 417.3 | 35.4 |
| 0 2 −2 | 4.4739 | 19.83 | 2 | 271.7 | 14.5 |
| 0 2 4 | 4.3486 | 20.41 | 2 | 561.4 | 58.2 |
| 1 −1 1 | 3.9344 | 22.58 | 2 | 587.9 | 51.7 |
| 1 1 −1 | 3.9297 | 22.61 | 2 | 589.5 | 51.8 |
| 1 1 2 | 3.9127 | 22.71 | 2 | 275.0 | 11.2 |
| −1 1 2 | 3.9075 | 22.74 | 2 | 276.4 | 11.3 |
| 1 0 3 | 3.7735 | 23.56 | 2 | 226.7 | 7.0 |
| 1 0 −3 | 3.7647 | 23.61 | 2 | 228.2 | 7.1 |
| 0 0 6 | 3.7060 | 23.99 | 2 | 871.2 | 100.0 |
| 0 3 0 | 3.5761 | 24.88 | 2 | 431.8 | 22.8 |
| 1 2 1 | 3.4220 | 26.02 | 2 | 618.5 | 42.5 |
| −1 2 1 | 3.4216 | 26.02 | 2 | 612.2 | 41.6 |
| 1 −1 4 | 3.1605 | 28.21 | 2 | 203.6 | 3.9 |
| 1 1 −4 | 3.1529 | 28.28 | 2 | 201.9 | 3.8 |
| 1 −2 2 | 3.1312 | 28.48 | 2 | 660.4 | 40.0 |
| 1 1 5 | 3.1266 | 28.53 | 2 | 269.5 | 6.6 |
| 1 2 −2 | 3.1264 | 28.53 | 2 | 648.4 | 38.4 |
| −1 1 5 | 3.1190 | 28.60 | 2 | 268.9 | 6.6 |
| 0 2 −5 | 3.1142 | 28.64 | 2 | 606.9 | 33.4 |
| 1 2 4 | 3.0876 | 28.89 | 2 | 601.7 | 32.2 |
| −1 2 4 | 3.0825 | 28.94 | 2 | 606.3 | 32.6 |
| 0 2 7 | 3.0296 | 29.46 | 2 | 518.1 | 22.9 |
| 0 3 −3 | 2.9826 | 29.93 | 2 | 446.2 | 16.4 |
| 0 3 6 | 2.8991 | 30.82 | 2 | 463.0 | 16.6 |
| 0 1 −7 | 2.8838 | 30.99 | 2 | 713.6 | 39.0 |
| 0 1 8 | 2.8410 | 31.46 | 2 | 501.9 | 18.7 |
| 1 0 6 | 2.8322 | 31.56 | 2 | 588.9 | 25.5 |
| 1 0 −6 | 2.8247 | 31.65 | 2 | 592.2 | 25.7 |
| 1 −3 0 | 2.7701 | 32.29 | 2 | 364.9 | 9.3 |
| 1 3 0 | 2.7687 | 32.31 | 2 | 370.7 | 9.6 |
| 1 3 3 | 2.7474 | 32.56 | 2 | 615.7 | 26.1 |
| −1 3 3 | 2.7454 | 32.59 | 2 | 613.1 | 25.8 |
| 0 4 2 | 2.7434 | 32.61 | 2 | 678.2 | 31.5 |
| 0 4 −1 | 2.5980 | 34.49 | 2 | 425.3 | 11.0 |
| 1 −2 5 | 2.5402 | 35.31 | 2 | 240.5 | 3.3 |
| 1 2 −5 | 2.5350 | 35.38 | 2 | 249.9 | 3.6 |
| 1 2 7 | 2.4938 | 35.98 | 2 | 722.7 | 28.9 |
| −1 2 7 | 2.4886 | 36.06 | 2 | 719.9 | 28.5 |
| 1 −3 3 | 2.4665 | 36.40 | 2 | 556.7 | 16.7 |
| 1 3 −3 | 2.4631 | 36.45 | 2 | 565.3 | 17.2 |
| 1 3 6 | 2.4189 | 37.14 | 2 | 369.9 | 7.1 |
| −1 3 6 | 2.4152 | 37.20 | 2 | 377.0 | 7.3 |
| 1 −1 7 | 2.4110 | 37.26 | 2 | 412.9 | 8.7 |
| 1 1 −7 | 2.4053 | 37.36 | 2 | 409.7 | 8.6 |
| 1 1 8 | 2.3859 | 37.67 | 2 | 283.2 | 4.0 |
| −1 1 8 | 2.3803 | 37.76 | 2 | 286.3 | 4.1 |
| 1 4 2 | 2.3247 | 38.70 | 2 | 323.0 | 4.9 |
| −1 4 2 | 2.3244 | 38.71 | 2 | 328.2 | 5.1 |
| 0 3 9 | 2.2705 | 39.66 | 2 | 286.5 | 3.7 |
| 0 4 −4 | 2.2369 | 40.29 | 2 | 571.9 | 14.1 |
| 1 −4 1 | 2.2350 | 40.32 | 2 | 415.1 | 7.4 |
| 1 4 −1 | 2.2333 | 40.35 | 2 | 401.4 | 6.9 |
| 0 2 10 | 2.2282 | 40.45 | 2 | 320.4 | 4.4 |
| 1 4 5 | 2.2033 | 40.93 | 2 | 332.9 | 4.6 |
| −1 4 5 | 2.2013 | 40.97 | 2 | 327.9 | 4.5 |
| 0 5 1 | 2.1804 | 41.38 | 2 | 338.3 | 4.6 |
| 0 4 8 | 2.1743 | 41.50 | 2 | 561.1 | 12.7 |
| 0 5 4 | 2.1617 | 41.75 | 2 | 705.6 | 19.8 |
| 1 0 9 | 2.1541 | 41.91 | 2 | 462.9 | 8.5 |
| 1 0 −9 | 2.1491 | 42.01 | 2 | 461.8 | 8.4 |
| 2 −1 1 | 2.1267 | 42.47 | 2 | 687.4 | 18.1 |
| 2 1 −1 | 2.1253 | 42.50 | 2 | 683.9 | 17.9 |
| 2 0 3 | 2.1006 | 43.03 | 2 | 722.2 | 19.4 |
| 2 0 −3 | 2.0976 | 43.09 | 2 | 723.1 | 19.4 |
| 1 −3 6 | 2.0636 | 43.84 | 2 | 411.6 | 6.0 |
| 1 3 −6 | 2.0601 | 43.91 | 2 | 423.5 | 6.4 |
| 1 3 9 | 2.0172 | 44.90 | 2 | 382.9 | 5.0 |
| −1 3 9 | 2.0138 | 44.98 | 2 | 379.8 | 4.9 |
| 1 −4 4 | 1.9931 | 45.47 | 2 | 428.5 | 6.0 |
| 1 4 −4 | 1.9907 | 45.53 | 2 | 434.1 | 6.2 |
| 1 2 10 | 1.9877 | 45.60 | 2 | 448.8 | 6.6 |
| −1 2 10 | 1.9838 | 45.70 | 2 | 449.4 | 6.6 |
| 2 −2 2 | 1.9672 | 46.10 | 2 | 373.4 | 4.4 |
| 2 1 5 | 1.9664 | 46.12 | 2 | 649.2 | 13.4 |
| 2 2 −2 | 1.9648 | 46.16 | 2 | 377.4 | 4.5 |
| −2 1 5 | 1.9626 | 46.22 | 2 | 648.6 | 13.3 |
| −1 5 1 | 1.9519 | 46.49 | 2 | 331.2 | 3.4 |
| 1 5 1 | 1.9515 | 46.50 | 2 | 328.1 | 3.4 |
| 1 4 8 | 1.9486 | 46.57 | 2 | 347.8 | 3.8 |
| −1 4 8 | 1.9460 | 46.64 | 2 | 351.5 | 3.8 |
| 1 −1 10 | 1.8886 | 48.14 | 2 | 384.9 | 4.3 |
| 1 1 −10 | 1.8848 | 48.25 | 2 | 385.2 | 4.3 |
| 1 1 11 | 1.8717 | 48.60 | 2 | 364.8 | 3.8 |
| −1 1 11 | 1.8679 | 48.71 | 2 | 360.2 | 3.6 |
| 2 −3 0 | 1.8672 | 48.73 | 2 | 426.1 | 5.1 |
| 2 3 0 | 1.8663 | 48.75 | 2 | 425.8 | 5.1 |
| 0 3 −9 | 1.8568 | 49.02 | 2 | 566.8 | 8.9 |
| 1 −5 2 | 1.8410 | 49.47 | 2 | 677.6 | 12.5 |
| 1 5 −2 | 1.8396 | 49.51 | 2 | 687.4 | 12.8 |
| 0 4 11 | 1.8094 | 50.39 | 2 | 401.7 | 4.2 |
| 0 2 −11 | 1.7716 | 51.55 | 2 | 768.0 | 14.6 |
| 0 6 6 | 1.7635 | 51.80 | 2 | 560.8 | 7.7 |
| 2 −1 7 | 1.7456 | 52.37 | 2 | 371.8 | 3.3 |
| 2 1 −7 | 1.7413 | 52.51 | 2 | 376.1 | 3.4 |
| 0 2 13 | 1.7400 | 52.55 | 2 | 988.1 | 23.1 |
| 0 5 10 | 1.7395 | 52.57 | 2 | 665.9 | 10.5 |
| 2 1 8 | 1.7360 | 52.68 | 2 | 374.4 | 3.3 |
| −2 1 8 | 1.7317 | 52.83 | 2 | 379.3 | 3.4 |
| 1 −4 7 | 1.7159 | 53.35 | 2 | 479.4 | 5.3 |
| 1 4 −7 | 1.7135 | 53.43 | 2 | 462.7 | 4.9 |
| 1 −3 9 | 1.7107 | 53.52 | 2 | 401.4 | 3.7 |
| 1 0 12 | 1.7080 | 53.61 | 2 | 514.1 | 6.0 |
| 1 3 −9 | 1.7079 | 53.62 | 2 | 388.2 | 3.4 |
| 1 0 −12 | 1.7048 | 53.73 | 2 | 524.7 | 6.2 |
| 1 6 3 | 1.6876 | 54.32 | 2 | 498.3 | 5.4 |
| −1 6 3 | 1.6875 | 54.32 | 2 | 493.1 | 5.3 |
| 2 −4 1 | 1.6745 | 54.77 | 2 | 469.4 | 4.7 |
| 1 4 11 | 1.6734 | 54.82 | 2 | 476.2 | 4.9 |
| 2 4 −1 | 1.6732 | 54.82 | 2 | 467.4 | 4.7 |
| −1 4 11 | 1.6710 | 54.90 | 2 | 481.6 | 5.0 |
| 2 4 5 | 1.6612 | 55.25 | 2 | 677.1 | 9.7 |
| 0 6 −3 | 1.6597 | 55.31 | 2 | 631.0 | 8.4 |
| −2 4 5 | 1.6595 | 55.31 | 2 | 684.7 | 9.9 |
| 0 1 −13 | 1.6360 | 56.18 | 2 | 630.8 | 8.1 |
| 2 −3 6 | 1.5992 | 57.59 | 2 | 539.0 | 5.6 |
| 2 3 −6 | 1.5960 | 57.72 | 2 | 541.0 | 5.6 |
| 2 −2 8 | 1.5803 | 58.35 | 2 | 728.5 | 9.9 |
| 2 2 −8 | 1.5764 | 58.50 | 2 | 722.2 | 9.7 |
| 2 2 10 | 1.5633 | 59.04 | 2 | 494.3 | 4.4 |
| −2 2 10 | 1.5595 | 59.20 | 2 | 497.5 | 4.5 |
| 0 7 5 | 1.5541 | 59.43 | 2 | 653.2 | 7.6 |
| −2 5 1 | 1.5449 | 59.82 | 2 | 527.8 | 4.9 |
| 2 5 1 | 1.5445 | 59.83 | 2 | 521.3 | 4.8 |
| 1 1 14 | 1.5221 | 60.81 | 2 | 631.2 | 6.8 |
| −1 1 14 | 1.5195 | 60.92 | 2 | 635.1 | 6.8 |
| 2 −1 10 | 1.5139 | 61.17 | 2 | 527.0 | 4.7 |
| 2 1 −10 | 1.5099 | 61.35 | 2 | 536.6 | 4.8 |
| 0 7 −1 | 1.5072 | 61.47 | 2 | 681.9 | 7.7 |
| 2 5 7 | 1.4708 | 63.16 | 2 | 675.8 | 7.1 |
| −2 5 7 | 1.4691 | 63.25 | 2 | 676.7 | 7.1 |
| 1 −4 10 | 1.4681 | 63.30 | 2 | 621.3 | 6.0 |
| 1 4 −10 | 1.4660 | 63.39 | 2 | 639.9 | 6.4 |
| 1 −5 8 | 1.4595 | 63.71 | 2 | 471.8 | 3.4 |
| 1 5 −8 | 1.4578 | 63.80 | 2 | 476.6 | 3.5 |
| 0 6 12 | 1.4495 | 64.20 | 2 | 683.8 | 7.1 |
| 1 0 15 | 1.4052 | 66.48 | 2 | 515.4 | 3.7 |
| 1 0 −15 | 1.4029 | 66.61 | 2 | 509.1 | 3.6 |
| 2 3 12 | 1.3962 | 66.97 | 2 | 584.2 | 4.7 |
| −2 3 12 | 1.3930 | 67.14 | 2 | 589.8 | 4.8 |
| 3 −2 2 | 1.3878 | 67.43 | 2 | 492.4 | 3.3 |
| 2 −6 0 | 1.3851 | 67.58 | 2 | 493.3 | 3.3 |
| 3 2 4 | 1.3840 | 67.64 | 2 | 575.4 | 4.5 |
| −3 2 4 | 1.3826 | 67.71 | 2 | 571.8 | 4.4 |
| 3 −3 0 | 1.3512 | 69.51 | 2 | 528.7 | 3.6 |
| 3 3 0 | 1.3507 | 69.54 | 2 | 535.3 | 3.7 |

### Limits

Texture, absorption, anomalous scattering and diffuse scattering are left out. The peaks' angles have no error bar, since PET-MAD gave no relaxed cell to compare with DFT's. No thermal factors or expansion could be calculated for S11, since the calculation of its phonons gave no result. No neutron scattering length is tabulated for Po in pymatgen, so there is no neutron pattern.
